# Simulated properties of Eu3LuMg, polymorph F3

Eu3LuMg is treated as an alloy, with no charges. A structure search gave the polymorphs and their orderings their names. “The learned potential” is the interatomic potential of that search. PET-MAD and PET-OMat are open learned potentials, and are named wherever they're used. Our DFT code, like VASP, is a plane-wave DFT code. These logs supplement a report on the compound, whose other calculations supply the inputs that aren't derived here.

F3-1, one ordering of polymorph F3, as partly relaxed in r²SCAN+rVV10 with no U, in fractional coordinates:
Ama2; a 5.544, b 5.762, c 68.325, α 90.0, β 90.0, γ 90.0
Eu 4b 0.250 0.750 0.037
Eu 4b 0.250 0.750 0.357
Eu 4b 0.250 0.250 0.398
Eu 4b 0.250 0.247 0.317
Eu 4b 0.250 0.250 0.478
Eu 4b 0.250 0.733 0.277
Eu 4b 0.250 0.750 0.438
Eu 4b 0.250 0.733 0.117
Eu 4b 0.250 0.247 0.077
Lu 4b 0.250 0.685 0.223
Lu 4b 0.250 0.685 0.171
Lu 4b 0.250 0.184 0.197
Mg 4b 0.250 0.250 0.008
Mg 4b 0.250 0.195 0.246
Mg 4b 0.250 0.195 0.148
Eu has 12 or 13 neighbours at 3.40–4.14 Å; Lu has 12 neighbours at 3.24–3.71 Å; Mg has 8 or 9 neighbours at 3.24–3.75 Å (uncounted ones from 3.57, among them Mg).

A calculation below may use another cell or other axes, or relax the structure again.

## Magnetism of Eu3LuMg, polymorph F3

These runs look for the magnetic ground state. They fix a Hubbard U, try several fillings of the open shells, and go on to compare spin orders where there are any to compare.

Starting structure, polymorph F3 (state F3-1), from a relaxation in r²SCAN+rVV10 that didn't meet its tolerances
atoms  volume (Å³ an atom)
30     36.374

Our DFT code, linear response in r²SCAN+U, polymorph F3, in a first state, with U in = Eu 4.0 eV, cell repeated 2×1×1
Crystal: 60 atoms, lattice volume = 2182.471 Å³
Eu (atom 6 and its equivalents): n₀ = 6.9684, χ₀ = -0.0239 eV⁻¹, χ = -0.0193 eV⁻¹, U = 9.963 eV
Eu (atom 7 and its equivalents): n₀ = 6.9664, χ₀ = -0.0223 eV⁻¹, χ = -0.0184 eV⁻¹, U = 9.492 eV
Eu (atom 8 and its equivalents): n₀ = 6.9673, χ₀ = -0.0220 eV⁻¹, χ = -0.0182 eV⁻¹, U = 9.437 eV
Eu (atom 9 and its equivalents): n₀ = 6.9655, χ₀ = -0.0236 eV⁻¹, χ = -0.0194 eV⁻¹, U = 9.248 eV
Eu (atom 10 and its equivalents): n₀ = 6.9686, χ₀ = -0.0237 eV⁻¹, χ = -0.0192 eV⁻¹, U = 9.841 eV
Eu (atom 11 and its equivalents): n₀ = 6.9691, χ₀ = -0.0224 eV⁻¹, χ = -0.0183 eV⁻¹, U = 9.852 eV
Eu (atom 12 and its equivalents): n₀ = 6.9653, χ₀ = -0.0235 eV⁻¹, χ = -0.0192 eV⁻¹, U = 9.401 eV
Eu (atom 13 and its equivalents): n₀ = 6.9696, χ₀ = -0.0218 eV⁻¹, χ = -0.0179 eV⁻¹, U = 9.926 eV
(the other sites' lines are left out, though they count in each element's mean)

Our DFT code, linear response in r²SCAN+U, polymorph F3, in the lowest state of an earlier search, with U in = Eu 9.61 eV, cell repeated 2×1×1
Crystal: 60 atoms, lattice volume = 2182.471 Å³
The response gave no U.

Mean energy of the shell's filled levels (eV), polymorph F3, and the U at which r²SCAN+U meets HSE06: U in + (HSE06 − at U in) / (at U in + 1 − at U in)
element  measured from    HSE06   at U in  at U in + 1  U (eV)
Eu       the Fermi level  -1.959  -4.538   -5.025       4.32

Our DFT code, linear response in r²SCAN+U, polymorph F3, in the lowest state of the search below, with U in = Eu 4.32 eV, cell repeated 2×1×1
Crystal: 60 atoms, lattice volume = 2182.471 Å³
The response gave no U.

Mean energy of the shell's filled levels (eV), polymorph F3, and the U at which r²SCAN+U meets HSE06: U in + (HSE06 − at U in) / (at U in + 1 − at U in)
element  measured from    HSE06   at U in  at U in + 1  U (eV)
Eu       the Fermi level  -1.959  -2.051   -2.5         4.11

U by element, polymorph F3. The U used comes from the state before the last search, as the mean over that element's sites, and the last column is how far it moves when recalculated in that search's lowest state
element  U used (eV)  from              change (eV)
Eu       4.32         matched to HSE06  -0.21

Occupation-matrix control in r²SCAN+U, polymorph F3, Eu with 7 electrons: 3 of 3 starts converged, and the lowest 3 end within 1 meV an ion of each other
above lowest (eV an ion)  gap (eV)  moments (μB)
0.0000                    0.00      Eu |m| 7.15 to 7.48 Lu |m| 0.16 to 0.17

Our DFT code, U-ramping in r²SCAN+U, polymorph F3 (some columns)
ramp step   1: up U = 0.0000 eV  F+E_penalty+E_count = -258064.44713244 eV  (n_scf = 52, accepted)
ramp step   2: up U = 0.2500 eV  F+E_penalty+E_count = -258064.15759051 eV  (n_scf = 28, accepted)
ramp step   3: up U = 0.5000 eV  F+E_penalty+E_count = -258063.89252752 eV  (n_scf = 25, accepted)
ramp step   4: up U = 1.0000 eV  F+E_penalty+E_count = -258063.42891267 eV  (n_scf = 24, accepted)
ramp step   5: up U = 1.5000 eV  F+E_penalty+E_count = -258063.04202153 eV  (n_scf = 22, accepted)
ramp step   6: up U = 2.2500 eV  F+E_penalty+E_count = -258062.57576081 eV  (n_scf = 22, accepted)
ramp step   7: up U = 3.0000 eV  F+E_penalty+E_count = -258062.21206357 eV  (n_scf = 20, accepted)
ramp step   8: up U = 3.7500 eV  F+E_penalty+E_count = -258061.92183007 eV  (n_scf = 19, accepted)
ramp step   9: up U = 4.3200 eV  F+E_penalty+E_count = -258061.73770202 eV  (n_scf = 18, accepted)

The routes to the ground state at that U, polymorph F3. Each is named for its start, which the run is free to leave. The fillings tried have the nominal charge's count of electrons, or one within an electron of it. Where none of them beat the state that the search began with, an element's lowest filling is that state's
route                          E (eV)         gap (eV)  moments (μB)
lowest of all                  -258061.66913  0.0       Eu |m| 7.15 to 7.48 Lu +0.16,+0.17,+0.17,+0.17,+0.17,+0.17
each element's lowest filling  -258061.66905  0.0       Eu |m| 7.15 to 7.48 Lu +0.16,+0.17,+0.17,+0.17,+0.17,+0.17
Our code's search              -258061.66906  0.0       Eu |m| 7.15 to 7.48 Lu +0.16,+0.17,+0.17,+0.17,+0.17,+0.17
U-ramping                      -258061.66906  0.0       Eu |m| 7.15 to 7.48 Lu +0.16,+0.17,+0.17,+0.17,+0.17,+0.17

The state that goes on, after relaxation of the cell and atoms in r²SCAN+U+D4, polymorph F3
state      atoms  volume (Å³ an atom)  space group  E (eV)         gap (eV)  moments (μB)
filling 1  30     38.052               Ama2         -258063.70157  0.0       Eu |m| 7.15 to 7.56 Lu +0.17,+0.18,+0.19,+0.17,+0.18,+0.19

The primitive cell to which the supercells and wavevectors below refer, and its spins, polymorph F3
a =  -5.5369   0.0002  -0.0000  (Å; length 5.537)
b =  -0.0002   5.7731  -0.0005  (Å; length 5.773)
c =  -0.0002  -2.8834 -35.7125  (Å; length 35.829)
element  fractional position   moment (μB)
Eu       0.2499 0.7877 0.0751  +7.19
Eu       0.2492 0.1025 0.7139  +7.47
Eu       0.2495 0.6480 0.7951  +7.43
Eu       0.2493 0.5699 0.6324  +7.48
Eu       0.2500 0.7292 0.9572  +7.15
Eu       0.2496 0.0049 0.5511  +7.22
Eu       0.2499 0.1885 0.8758  +7.46
Eu       0.2497 0.8485 0.2372  +7.23
Eu       0.2498 0.3296 0.1562  +7.56
Eu       0.7498 0.2879 0.0752  +7.19
Eu       0.7503 0.6109 0.7139  +7.47
Eu       0.7501 0.1468 0.7951  +7.43
Eu       0.7502 0.0625 0.6324  +7.48
Eu       0.7497 0.2292 0.9572  +7.15
Eu       0.7497 0.5456 0.5510  +7.22
Eu       0.7498 0.6873 0.8758  +7.46
Eu       0.7498 0.3901 0.2371  +7.23
Eu       0.7497 0.8275 0.1562  +7.56

Collinear spin orders in r²SCAN+U, polymorph F3: the lowest 14 of 44, each against parallel spins in its own supercell (rows of the matrix on the primitive cell)
supercell    spins                                 above parallel (meV a primitive cell)  gap (eV)
100/010/001  duuuuuuddduuuuuudd                    124.458                                0.00
100/010/001  ddududuudddududuud                    233.330                                0.00
100/010/001  udduddduuudddddduu                    337.242                                0.00
100/010/001  duuudddudduuddddud                    358.535                                0.00
100/010/001  dduddududdduddudud                    439.556                                0.00
100/010/001  duuuududdduuuuduud                    443.458                                0.00
101/010/002  uudududuuududdduuuduuuududdduuuududd  469.791                                0.00
101/010/002  uddduddduduuudddddduuuddudduddduuuuu  500.605                                0.00
100/010/001  ddduuudduddduuuduu                    517.231                                0.00
110/020/001  ddddduuudududduuduuuududdduduuuudduu  521.526                                0.00
100/010/001  uuudddddduuuududdd                    523.875                                0.00
110/020/001  duuuuuududuuuuuduuuddddudududdddduud  534.956                                0.00
100/011/002  ddududuudduudududduuuududduuddududdu  540.129                                0.00
110/020/001  duddudduuududduuudududduudduuduuduud  549.453                                0.00

The order that is called the lowest from here on, polymorph F3
uuuuuuuuuuuuuuuuuu in 100/010/001

Orders of polymorph F3 that are left out of that ranking and of the fit
supercell    spins                                 above parallel (meV a primitive cell)  why
100/011/002  udduuduuuuuudduuuuuuuddudddudduudddd  330.374                                It lies far off the others' fit, as when an f shell's orbitals turn.

Heisenberg fit, E = −Σ J s·s′ over pairs of unit spins within 11.75 Å, polymorph F3: 44 orders, rms energy 936.442 meV, rms miss of an order that is left out 81.397 meV
pair   distance (Å)  pairs a cell  J (meV)         error (meV)
Eu–Eu  3.83–4.03     61            11.743          0.682
Eu–Eu  4.03–4.21     33            12.965          1.506
Eu–Eu  5.54–5.54     18            -7.271          1.278
Eu–Eu  5.77–5.82     36            -4.609          0.957
Eu–Eu  6.83–7.03     98            -1.011          0.592
Eu–Eu  7.03–7.15     62            -0.337          0.586
Eu–Eu  7.63–7.68     16            not determined
Eu–Eu  8.00–8.19     70            not determined
Eu–Eu  8.20–8.26     6             not determined
Eu–Eu  8.72–8.87     68            not determined
Eu–Eu  9.00–9.18     82            not determined
Eu–Eu  9.22–9.32     10            not determined
Eu–Eu  9.46–9.58     32            not determined
Eu–Eu  9.75–9.95     48            not determined
Eu–Eu  10.00–10.02   14            not determined
Eu–Eu  10.46–10.65   108           not determined
Eu–Eu  10.66–10.81   144           not determined
Eu–Eu  10.87–10.94   20            not determined
Eu–Eu  11.07–11.22   28            not determined
Eu–Eu  11.43–11.61   46            not determined

Our DFT code, HSE06, polymorph F3, the lowest order, run in supercell 100/010/001
Crystal: 30 atoms, lattice volume = 1141.565 Å³
Magnetization: 138.7326 μB (327.3663 up, 188.6337 down)
Absolute magnetization: 138.7647 μB (∫|ρ↑−ρ↓|, with the PAW one-centre terms)
E sigma→0 (E₀):  -257775.747612 eV

Our DFT code, HSE06, polymorph F3, a rival (duuuuuuddduuuuuudd in 100/010/001), run in supercell 100/010/001
Crystal: 30 atoms, lattice volume = 1141.565 Å³
Magnetization: 46.2874 μB (281.1437 up, 234.8563 down)
Absolute magnetization: 137.6144 μB (∫|ρ↑−ρ↓|, with the PAW one-centre terms)
E sigma→0 (E₀):  -257775.607411 eV

Classical Monte Carlo on the fitted couplings, without anisotropy, polymorph F3. Those that aren't determined keep the damped fit's own values. The order parameter m is the root of the spins' share in their strongest wavevector, and the other columns are the largest cell's. χ is from the net moment's mean square with nothing subtracted, so in a cell with a net moment it grows with the cell
T (K)  m, 1296 spins  m, 2304 spins  m, 4320 spins  C (k_B a spin)  χ (μB/T a spin)  net moment / saturation  wavevector
29.7   0.720          0.716          0.672          0.94            2.82             0.037                    0.083 0 0
39.4   0.605          0.661          0.694          1.13            3.64             0.050                    0.083 0 0
50     0.593          0.634          0.631          1.10            2.79             0.048                    0.083 0 0
64.7   0.546          0.637          0.594          1.31            2.65             0.053                    0.083 0 0
80     0.611          0.606          0.599          1.15            2.52             0.058                    0.083 0 0
106    0.537          0.483          0.463          1.23            2.31             0.064                    0.083 0 0
141    0.422          0.400          0.337          1.50            6.44             0.126                    0.083 0 0
174    0.334          0.287          0.221          1.60            2.2              0.079                    0.083 0 0.5
231    0.236          0.184          0.141          0.93            0.521            0.044                    0.083 0 0.5
300    0.205          0.159          0.119          0.56            0.179            0.029                    0.167 0 0
379    0.195          0.149          0.112          0.31            0.0934           0.024                    0.167 0.1 0

Peaks in that Monte Carlo, polymorph F3
spins  peak of m's variance (K)  maximum of smoothed C (K)  its height (k_B a spin)
1296   52.39                     162                        1.46
2304   106.12                    174                        1.47
4320   97.5                      174                        1.46
peak of m's variance for 8 sets of couplings drawn from the fit's errors, each cooled through half as many temperatures, 1296 spins (K): 92.38, 78.86, 85.87, 98.51, 95.84, 46.17, 83.01, 45.09
their standard deviation (K): 21.14
m at the lowest temperature (2 K), from the smallest cell to the largest: 0.693, 0.730, 0.786
the largest cell's strongest wavevector at the 32 temperatures below the peak: 0.083 0 0.5 at 17; 0.083 0 0 at 15
its highest m there: 0.891
changes of that wavevector where m > 0.7: 25.78–31.88 K, [0.083, 0.0, 0.5] to [0.083, 0.0, 0.0]

The lowest order after its own relaxation in r²SCAN+U+D4, polymorph F3
state         atoms  volume (Å³ an atom)  space group  E (eV)         gap (eV)  moments (μB)
lowest order  30     38.218               Ama2         -258063.71051  0.0       Eu |m| 7.17 to 7.55 Lu +0.18,+0.17,+0.20,+0.17,+0.17,+0.20



Our DFT code, the lowest of the runs with spin–orbit coupling, polymorph F3. Fully relativistic potentials give this energy a zero of its own
Magnetization: |M| = 145.5880 μB,  M = (-0.0000, -0.0006, +145.5880) μB
E sigma→0 (E₀):  -257585.613954 eV
Magnetization: |M| = 145.5874 μB,  M = (-0.0000, -0.0006, +145.5874) μB
E sigma→0 (E₀):  -257585.613957 eV
--- Hubbard shell moments (per corrected site; Tr N in electrons; μ in μ_B) ---
  shell 0 (Eu): Tr N=6.9740  μ_S=(-0.0000, -0.0000, +6.9495)  μ_L=(+0.0000, +0.0002, -0.0012)  μ=(+0.0000, +0.0002, +6.9482)
  shell 1 (Eu): Tr N=6.9737  μ_S=(+0.0000, +0.0000, +6.9523)  μ_L=(-0.0000, +0.0000, -0.0002)  μ=(-0.0000, +0.0000, +6.9520)
  shell 2 (Eu): Tr N=6.9724  μ_S=(-0.0000, -0.0001, +6.9509)  μ_L=(+0.0000, +0.0007, -0.0008)  μ=(+0.0000, +0.0006, +6.9502)
  shell 3 (Eu): Tr N=6.9718  μ_S=(+0.0000, +0.0000, +6.9504)  μ_L=(-0.0000, +0.0000, -0.0009)  μ=(-0.0000, +0.0000, +6.9494)
  shell 4 (Eu): Tr N=6.9750  μ_S=(-0.0000, +0.0000, +6.9504)  μ_L=(+0.0000, +0.0000, -0.0007)  μ=(+0.0000, +0.0000, +6.9497)
  (the other shells' lines are left out)

On the structure relaxed in r2SCAN+D4 with a U on the f shells, polymorph F3 (30 atoms, Ama2, 38.218 Å³ an atom). The gaps are between the points of a coarse k-mesh, and so are upper limits
method and order                                  E (eV)         gap (eV)  net moment (μB)  moments (μB)
r2SCAN+D4 with a U on the f shells, lowest order  not converged                             none
HSE06+D4, lowest order                            not converged                             none

The lowest order's own cell after that relaxation, and its moments over 0.3 μB, polymorph F3
a =  -5.5314  -0.0001   0.0000  (Å; length 5.531)
b =   0.0001   5.7594  -0.0006  (Å; length 5.759)
c =   0.0001  -2.8764 -35.9890  (Å; length 36.104)
element  fractional position   moment (μB)
Eu       0.2498 0.7880 0.0758  +7.19
Eu       0.2496 0.0937 0.7131  +7.45
Eu       0.2495 0.6561 0.7957  +7.46
Eu       0.2497 0.5742 0.6313  +7.48
Eu       0.2498 0.7292 0.9581  +7.17
Eu       0.2498 0.0045 0.5500  +7.23
Eu       0.2497 0.1903 0.8765  +7.49
Eu       0.2498 0.8505 0.2373  +7.23
Eu       0.2498 0.3303 0.1566  +7.55
Eu       0.7497 0.2883 0.0758  +7.19
Eu       0.7499 0.6190 0.7131  +7.45
Eu       0.7500 0.1399 0.7957  +7.46
Eu       0.7497 0.0563 0.6313  +7.48
Eu       0.7498 0.2308 0.9581  +7.17
Eu       0.7498 0.5450 0.5499  +7.23
Eu       0.7498 0.6875 0.8765  +7.49
Eu       0.7498 0.3887 0.2373  +7.23
Eu       0.7497 0.8275 0.1566  +7.55

### Limits

An order is the lowest only among the collinear ones that were tried, and on the one state of the open shells that they started from. Any temperature is for classical spins with fitted couplings. For an open f shell that isn't half filled, those leave out the shell's large anisotropy, and the temperature is no prediction.

## Molecular dynamics of Eu3LuMg, polymorph F3

Classical molecular dynamics in a learned interatomic potential, by velocity Verlet with stochastic rescaling of the velocities and of the cell, which sample the constant-temperature, constant-pressure ensemble. It asks whether the structure survives heat, where it melts, and how its atoms move. The nuclei are classical, which overstates the heat capacity and the expansion of light or stiffly bound atoms near room temperature, and understates their motion. The potential has no explicit electrons or spins. The runs last tens of picoseconds in small boxes, so surviving them shows that nothing happens quickly, and says nothing of slow decomposition.

Polymorph F3 has several orderings. Only F3-1 was run, and it stands for orderings that have 100% of the weight at 300 K. No run is long enough for the orderings to come to equilibrium, so each keeps the one that it began with unless atoms are seen to move.

### The box

Relaxed again in the learned potential, the cell has 30 atoms, with a = 5.562, b = 5.788 and c = 34.708 Å, α = 94.8°, β = 90.0° and γ = 90.0°. Its volume is 37.117 Å³ per atom, 2.0% more than in r²SCAN+rVV10. This is the smallest cell with its shortest edges, and all directions below refer to it.

| Atom | Element | x | y | z |
| --- | --- | --- | --- | --- |
| 1 | Mg | 0.7500 | 0.2420 | 0.9843 |
| 2 | Mg | 0.7500 | 0.9485 | 0.5092 |
| 3 | Mg | 0.7500 | 0.0455 | 0.7029 |
| 4 | Mg | 0.2500 | 0.7423 | 0.9843 |
| 5 | Mg | 0.2500 | 0.5607 | 0.5092 |
| 6 | Mg | 0.2500 | 0.6574 | 0.7029 |
| 7 | Eu | 0.7500 | 0.7129 | 0.9261 |
| 8 | Eu | 0.7500 | 0.3927 | 0.2856 |
| 9 | Eu | 0.7500 | 0.8523 | 0.2046 |
| 10 | Eu | 0.7500 | 0.9310 | 0.3666 |
| 11 | Eu | 0.7500 | 0.7712 | 0.0426 |
| 12 | Eu | 0.7500 | 0.4570 | 0.4475 |
| 13 | Eu | 0.7500 | 0.3117 | 0.1235 |
| 14 | Eu | 0.7500 | 0.6154 | 0.7645 |
| 15 | Eu | 0.7500 | 0.1704 | 0.8454 |
| 16 | Eu | 0.2500 | 0.2133 | 0.9261 |
| 17 | Eu | 0.2500 | 0.8930 | 0.2856 |
| 18 | Eu | 0.2500 | 0.3523 | 0.2046 |
| 19 | Eu | 0.2500 | 0.4356 | 0.3666 |
| 20 | Eu | 0.2500 | 0.2713 | 0.0426 |
| 21 | Eu | 0.2500 | 0.9906 | 0.4475 |
| 22 | Eu | 0.2500 | 0.8117 | 0.1235 |
| 23 | Eu | 0.2500 | 0.1491 | 0.7645 |
| 24 | Eu | 0.2500 | 0.6751 | 0.8454 |
| 25 | Lu | 0.7500 | 0.4623 | 0.5551 |
| 26 | Lu | 0.7500 | 0.5133 | 0.6571 |
| 27 | Lu | 0.7500 | 0.9871 | 0.6061 |
| 28 | Lu | 0.2500 | 0.0928 | 0.5551 |
| 29 | Lu | 0.2500 | 0.1437 | 0.6571 |
| 30 | Lu | 0.2500 | 0.6190 | 0.6061 |

It was repeated 3×3×1 times, which gives 270 atoms and a box 16.7 Å wide at its narrowest. The time step was 3 fs, set by the lightest atom.

### Heating until it flows

Three independent runs began at 100 K and were heated at 20 K/ps at zero pressure, with the cell free to change size and shape. The first run's table has every element. Each row is a mean over 2 ps. An element's order is the projection of its 20 strongest Bragg amplitudes on those of the crystal at rest, Re Σ F(hkl) F₀(hkl)* / Σ |F₀(hkl)|². Vibration lowers it gently, and melting takes it to 0. Its move is the mean squared shift, in Å², of its atoms' mean positions since two rows before. The order counts as lost from where its mean over the atoms stays under 0.25, which sliding layers or turning groups can bring about too. The box flows from where every element's move stays over 1.5 Å².

| T (K) | Enthalpy (meV/atom) | V (Å³/atom) | Mg order | Eu order | Lu order | Mean order | Mg move | Eu move | Lu move |
| --- | --- | --- | --- | --- | --- | --- | --- | --- | --- |
| 120 | 0.0 | 37.442 | 0.99 | 0.96 | 0.99 | 0.97 | 0.00 | 0.00 | 0.00 |
| 160 | 10.2 | 37.540 | 0.98 | 0.95 | 0.99 | 0.96 | 0.00 | 0.00 | 0.00 |
| 199 | 20.4 | 37.548 | 0.97 | 0.94 | 0.98 | 0.95 | 0.00 | 0.00 | 0.00 |
| 239 | 31.0 | 37.571 | 0.97 | 0.93 | 0.98 | 0.95 | 0.00 | 0.00 | 0.00 |
| 279 | 41.5 | 37.781 | 0.97 | 0.91 | 0.97 | 0.94 | 0.00 | 0.00 | 0.00 |
| 319 | 51.1 | 37.846 | 0.96 | 0.91 | 0.97 | 0.93 | 0.00 | 0.00 | 0.00 |
| 358 | 62.1 | 37.725 | 0.96 | 0.90 | 0.97 | 0.92 | 0.00 | 0.00 | 0.00 |
| 398 | 79.2 | 37.836 | 0.95 | 0.87 | 0.96 | 0.90 | 0.00 | 0.00 | 0.00 |
| 438 | 83.3 | 37.804 | 0.95 | 0.87 | 0.97 | 0.90 | 0.00 | 0.00 | 0.00 |
| 478 | 93.2 | 37.796 | 0.94 | 0.86 | 0.96 | 0.89 | 0.00 | 0.01 | 0.00 |
| 518 | 101.0 | 38.076 | 0.93 | 0.85 | 0.95 | 0.89 | 0.00 | 0.00 | 0.00 |
| 557 | 110.9 | 38.151 | 0.92 | 0.83 | 0.95 | 0.87 | 0.01 | 0.01 | 0.00 |
| 597 | 128.4 | 38.445 | 0.91 | 0.80 | 0.93 | 0.85 | 0.01 | 0.01 | 0.01 |
| 637 | 138.2 | 38.160 | 0.90 | 0.79 | 0.94 | 0.84 | 0.01 | 0.01 | 0.01 |
| 677 | 150.6 | 38.623 | 0.91 | 0.79 | 0.93 | 0.84 | 0.01 | 0.01 | 0.01 |
| 716 | 158.8 | 38.430 | 0.90 | 0.78 | 0.94 | 0.84 | 0.01 | 0.01 | 0.01 |
| 756 | 178.3 | 38.460 | 0.90 | 0.75 | 0.93 | 0.82 | 0.01 | 0.01 | 0.01 |
| 796 | 187.8 | 39.120 | 0.89 | 0.73 | 0.93 | 0.80 | 0.01 | 0.01 | 0.01 |
| 836 | 192.0 | 39.068 | 0.88 | 0.74 | 0.92 | 0.81 | 0.02 | 0.02 | 0.01 |
| 876 | 210.9 | 39.551 | 0.87 | 0.71 | 0.92 | 0.78 | 0.01 | 0.02 | 0.01 |
| 915 | 223.0 | 38.974 | 0.86 | 0.68 | 0.91 | 0.76 | 0.02 | 0.02 | 0.01 |
| 955 | 240.5 | 38.873 | 0.87 | 0.67 | 0.88 | 0.75 | 0.05 | 0.04 | 0.06 |
| 995 | 257.0 | 39.513 | 0.84 | 0.64 | 0.85 | 0.72 | 0.04 | 0.03 | 0.04 |
| 1035 | 268.6 | 39.375 | 0.83 | 0.61 | 0.86 | 0.70 | 0.05 | 0.05 | 0.08 |
| 1074 | 266.7 | 39.232 | 0.84 | 0.64 | 0.86 | 0.73 | 0.06 | 0.03 | 0.07 |
| 1114 | 275.2 | 39.415 | 0.81 | 0.62 | 0.83 | 0.70 | 0.14 | 0.05 | 0.22 |
| 1154 | 283.9 | 39.380 | 0.81 | 0.60 | 0.81 | 0.68 | 0.18 | 0.05 | 0.31 |
| 1194 | 293.8 | 39.424 | 0.82 | 0.63 | 0.83 | 0.71 | 0.05 | 0.04 | 0.04 |
| 1234 | 313.8 | 40.184 | 0.83 | 0.62 | 0.85 | 0.70 | 0.05 | 0.05 | 0.06 |
| 1273 | 327.2 | 40.595 | 0.80 | 0.58 | 0.84 | 0.68 | 0.06 | 0.06 | 0.03 |
| 1313 | 362.1 | 40.088 | 0.76 | 0.53 | 0.82 | 0.64 | 0.12 | 0.08 | 0.17 |
| 1353 | 372.8 | 39.857 | 0.74 | 0.49 | 0.82 | 0.61 | 0.15 | 0.11 | 0.15 |
| 1393 | 376.3 | 39.987 | 0.72 | 0.44 | 0.81 | 0.57 | 0.66 | 0.19 | 0.10 |
| 1433 | 383.4 | 40.604 | 0.70 | 0.44 | 0.82 | 0.57 | 1.06 | 0.22 | 0.10 |
| 1472 | 410.7 | 40.529 | 0.63 | 0.38 | 0.82 | 0.52 | 2.52 | 0.74 | 0.12 |
| 1512 | 436.5 | 40.699 | 0.55 | 0.21 | 0.80 | 0.39 | 4.65 | 2.14 | 0.11 |
| 1552 | 484.4 | 41.360 | 0.45 | 0.11 | 0.71 | 0.30 | 4.47 | 4.90 | 0.34 |
| 1592 | 513.8 | 41.561 | 0.30 | 0.04 | 0.61 | 0.21 | 6.15 | 7.06 | 0.74 |
| 1631 | 530.9 | 42.048 | 0.13 | 0.02 | 0.32 | 0.10 | 10.69 | 10.56 | 2.55 |
| 1671 | 538.1 | 42.480 | 0.02 | 0.01 | 0.24 | 0.06 | 11.16 | 11.21 | 4.23 |
| 1711 | 566.5 | 42.134 | 0.02 | -0.01 | 0.15 | 0.03 | 12.54 | 13.24 | 6.34 |
| 1751 | 594.8 | 42.757 | 0.01 | -0.01 | 0.13 | 0.02 | 15.43 | 15.51 | 7.57 |
| 1791 | 606.8 | 42.523 | 0.01 | 0.01 | 0.06 | 0.02 | 17.19 | 15.53 | 9.27 |
| 1830 | 608.9 | 41.963 | -0.01 | 0.00 | 0.06 | 0.01 | 20.15 | 13.18 | 9.18 |

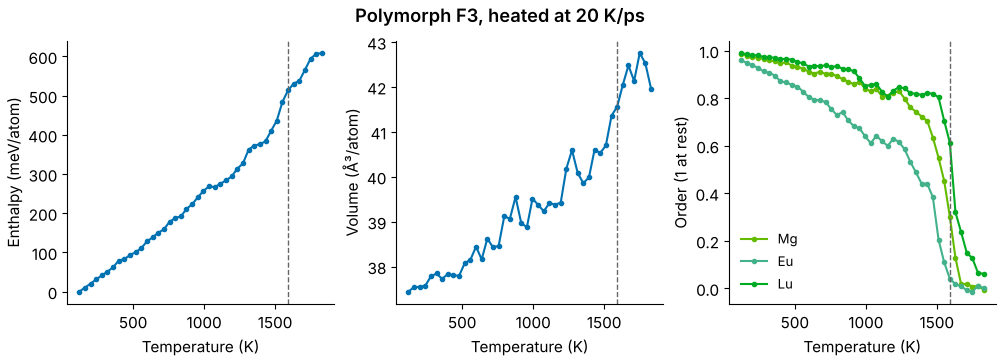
The enthalpy (from the first point), volume and each element's order as polymorph F3 is heated at 20 K/ps in the learned potential. The dashed line, at 1592 K, is where the order's mean over the atoms falls under 0.25 for good.

Heated at 20 K/ps, the crystal lost its order at about 1592 K, and all its atoms flowed from about 1631 K. A perfect crystal with no surface superheats at this rate, so it would melt below where it flowed.

Another run, with the order's mean over the atoms, and the least move among the elements:

| T (K) | Enthalpy (meV/atom) | V (Å³/atom) | Mean order | Move |
| --- | --- | --- | --- | --- |
| 120 | 0.0 | 37.289 | 0.97 | 0.00 |
| 160 | 8.9 | 37.517 | 0.96 | 0.00 |
| 199 | 19.5 | 37.355 | 0.95 | 0.00 |
| 239 | 30.4 | 37.537 | 0.94 | 0.00 |
| 279 | 43.1 | 37.841 | 0.93 | 0.00 |
| 319 | 52.3 | 37.710 | 0.92 | 0.00 |
| 358 | 61.5 | 38.024 | 0.91 | 0.00 |
| 398 | 73.4 | 38.186 | 0.91 | 0.00 |
| 438 | 85.7 | 37.878 | 0.90 | 0.00 |
| 478 | 96.9 | 38.273 | 0.89 | 0.00 |
| 518 | 106.1 | 38.181 | 0.88 | 0.00 |
| 557 | 111.7 | 38.109 | 0.87 | 0.00 |
| 597 | 129.1 | 38.204 | 0.86 | 0.00 |
| 637 | 135.7 | 38.332 | 0.86 | 0.01 |
| 677 | 147.8 | 38.647 | 0.84 | 0.01 |
| 716 | 158.3 | 38.721 | 0.83 | 0.01 |
| 756 | 175.2 | 38.669 | 0.83 | 0.01 |
| 796 | 174.0 | 38.521 | 0.83 | 0.01 |
| 836 | 197.2 | 38.908 | 0.81 | 0.02 |
| 876 | 200.1 | 39.237 | 0.79 | 0.01 |
| 915 | 217.0 | 39.007 | 0.78 | 0.01 |
| 955 | 222.9 | 38.945 | 0.79 | 0.01 |
| 995 | 241.4 | 39.061 | 0.77 | 0.02 |
| 1035 | 247.9 | 38.845 | 0.76 | 0.02 |
| 1074 | 271.2 | 39.159 | 0.73 | 0.02 |
| 1114 | 276.5 | 39.311 | 0.73 | 0.02 |
| 1154 | 287.6 | 39.736 | 0.72 | 0.02 |
| 1194 | 300.8 | 39.698 | 0.71 | 0.06 |
| 1234 | 317.1 | 39.705 | 0.68 | 0.05 |
| 1273 | 325.8 | 39.363 | 0.68 | 0.08 |
| 1313 | 337.9 | 39.479 | 0.65 | 0.07 |
| 1353 | 357.3 | 40.027 | 0.62 | 0.08 |
| 1393 | 368.3 | 40.216 | 0.64 | 0.09 |
| 1433 | 382.2 | 40.211 | 0.60 | 0.08 |
| 1472 | 406.5 | 40.643 | 0.51 | 0.21 |
| 1512 | 436.5 | 41.232 | 0.46 | 0.36 |
| 1552 | 470.0 | 40.517 | 0.33 | 0.42 |
| 1592 | 514.1 | 41.518 | 0.17 | 1.76 |
| 1631 | 532.3 | 42.988 | 0.04 | 5.17 |
| 1671 | 551.0 | 42.611 | 0.03 | 5.40 |
| 1711 | 558.2 | 42.127 | 0.02 | 4.28 |
| 1751 | 586.7 | 42.644 | 0.02 | 6.69 |
| 1791 | 601.8 | 44.040 | 0.03 | 7.83 |

Another run, with the order's mean over the atoms, and the least move among the elements:

| T (K) | Enthalpy (meV/atom) | V (Å³/atom) | Mean order | Move |
| --- | --- | --- | --- | --- |
| 120 | 0.0 | 37.217 | 0.97 | 0.00 |
| 160 | 10.7 | 37.368 | 0.96 | 0.00 |
| 199 | 21.9 | 37.603 | 0.95 | 0.00 |
| 239 | 30.5 | 37.776 | 0.94 | 0.00 |
| 279 | 41.7 | 37.492 | 0.93 | 0.00 |
| 319 | 52.3 | 37.452 | 0.93 | 0.00 |
| 358 | 62.4 | 37.393 | 0.91 | 0.00 |
| 398 | 74.5 | 37.720 | 0.91 | 0.00 |
| 438 | 82.8 | 38.059 | 0.90 | 0.00 |
| 478 | 98.4 | 38.259 | 0.89 | 0.00 |
| 518 | 105.8 | 38.242 | 0.88 | 0.00 |
| 557 | 121.9 | 38.095 | 0.86 | 0.00 |
| 597 | 125.1 | 38.320 | 0.85 | 0.00 |
| 637 | 140.7 | 38.475 | 0.85 | 0.00 |
| 677 | 151.6 | 38.700 | 0.84 | 0.00 |
| 716 | 157.9 | 38.667 | 0.84 | 0.01 |
| 756 | 167.0 | 38.836 | 0.82 | 0.01 |
| 796 | 178.7 | 38.857 | 0.80 | 0.01 |
| 836 | 188.0 | 38.905 | 0.81 | 0.01 |
| 876 | 203.5 | 38.897 | 0.80 | 0.01 |
| 915 | 217.3 | 38.849 | 0.78 | 0.01 |
| 955 | 226.3 | 38.786 | 0.78 | 0.02 |
| 995 | 241.4 | 38.939 | 0.76 | 0.01 |
| 1035 | 257.0 | 38.943 | 0.75 | 0.02 |
| 1074 | 257.4 | 38.864 | 0.74 | 0.01 |
| 1114 | 276.8 | 39.736 | 0.71 | 0.02 |
| 1154 | 289.1 | 39.535 | 0.71 | 0.02 |
| 1194 | 304.2 | 39.741 | 0.69 | 0.02 |
| 1234 | 308.3 | 39.786 | 0.70 | 0.02 |
| 1273 | 314.6 | 39.922 | 0.70 | 0.02 |
| 1313 | 330.2 | 39.423 | 0.66 | 0.04 |
| 1353 | 340.6 | 39.816 | 0.66 | 0.03 |
| 1393 | 372.2 | 40.093 | 0.65 | 0.06 |
| 1433 | 393.7 | 40.729 | 0.60 | 0.05 |
| 1472 | 411.7 | 41.134 | 0.55 | 0.07 |
| 1512 | 435.9 | 41.360 | 0.43 | 0.17 |
| 1552 | 459.7 | 40.680 | 0.36 | 0.24 |
| 1592 | 494.9 | 41.141 | 0.28 | 0.90 |
| 1631 | 526.5 | 42.041 | 0.14 | 2.72 |
| 1671 | 548.5 | 43.228 | 0.03 | 6.06 |
| 1711 | 572.2 | 43.586 | 0.02 | 9.52 |
| 1751 | 578.0 | 43.130 | 0.03 | 8.47 |
| 1791 | 588.1 | 43.337 | 0.04 | 8.60 |
| 1830 | 599.6 | 43.482 | 0.03 | 6.98 |

Read in the same way, the runs give:

| Run | Order lost (K) | Flows (K) |
| --- | --- | --- |
| 1 | 1592 | 1631 |
| 2 | 1592 | 1592 |
| 3 | 1631 | 1631 |

Over 3 independent heating runs the order was lost at 1605 ± 20 K. That error is the runs' scatter, and leaves out the potential's own. It is the standard error of the mean, or half the step between rows if that is larger.

### The crystal beside its own melt

A second copy of the box was melted, and cooled to 1150 K. That melt and the crystal were each followed there for 8 ps at zero pressure. The enthalpy is from the crystal at rest. Errors are from five blocks, and are doubled, since blocks so short are correlated.

|  | Enthalpy (meV/atom) | V (Å³/atom) |
| --- | --- | --- |
| Crystal | 322.1 ± 6.1 | 39.873 ± 0.324 |
| Melt | 420.0 ± 7.0 | 40.427 ± 0.191 |

So the heat of melting at that temperature is 420.0 − 322.1 = 98 ± 9 meV per atom, and the volume changes by 40.427/39.873 − 1 = 1%. A melt that is thick at that temperature may not have had time to settle, which those errors leave out.

A surface takes away the barrier to melting, so such a melt was stacked on a slab of the crystal 70.2 Å thick, cut across the c axis where that leaves the least dipole. That gave 810 atoms, 107.1 Å long, with two interfaces of 303 Å². Copies settled for 4 ps at each temperature and then ran for 40 ps at zero pressure. Melting takes up heat and freezing gives it out, so the enthalpy shows which side grows. The table has it in meV per atom, from the mean of each run's first three values.

| Time (ps) | 940 K | 1050 K | 1170 K | 1290 K | 1400 K | 1520 K |
| --- | --- | --- | --- | --- | --- | --- |
| 1 | 1.0 | 2.9 | -2.9 | -4.0 | -1.6 | -3.4 |
| 3 | -3.3 | -2.8 | 1.7 | -4.6 | 5.6 | -1.7 |
| 5 | 2.4 | 0.0 | 1.2 | 8.7 | -4.0 | 5.1 |
| 7 | -1.3 | 1.5 | 3.7 | 11.4 | 20.9 | -6.2 |
| 9 | -3.6 | 2.3 | 4.3 | 14.8 | 35.1 | 13.9 |
| 11 | -2.6 | 2.0 | 4.8 | 9.7 | 34.5 | 13.8 |
| 13 | 0.0 | -0.1 | 3.2 | 16.4 | 36.5 | 21.7 |
| 15 | 0.5 | -2.7 | 2.4 | 14.7 | 35.8 | 17.5 |
| 17 | -4.1 | -4.8 | 8.9 | 8.3 | 39.5 | 15.5 |
| 19 | 1.4 | 2.2 | 3.1 | 13.4 | 36.2 | 10.7 |
| 21 | -7.3 | -3.6 | 9.6 | 17.6 | 44.9 | 20.9 |
| 23 | -6.7 | -1.7 | 4.0 | 21.5 | 38.0 | 27.2 |
| 25 | -4.3 | -10.3 | 5.6 | 25.4 | 44.7 | 16.4 |
| 27 | -4.4 | -8.4 | 3.9 | 28.0 | 48.4 | 24.4 |
| 29 | -5.0 | -0.2 | 5.7 | 18.1 | 44.6 | 18.1 |
| 31 | -1.3 | -2.5 | 2.4 | 23.0 | 34.9 | 10.1 |
| 33 | -1.6 | -0.5 | 8.5 | 27.9 | 38.8 | 11.7 |
| 35 | -4.9 | 1.0 | 2.6 | 37.3 | 44.3 | 7.4 |
| 37 | -4.4 | -1.8 | 5.7 | 28.5 | 35.7 | 19.1 |
| 39 | -10.7 | 0.7 | 9.5 | 33.1 | 53.1 | 15.4 |

The mean of the last three values, over the heat of melting of 98 meV per atom, is the run's rise, which is about the share of the box that melted between those times. It misses what melted sooner, so it can be small in a hot run whose slab has gone. Its error is from the scatter between successive values, taken 1.6 times since they are correlated. The table also gives the share of each element's atoms in the slab that ended within 1.5 Å of where they began, and the share of the melt's atoms within 0.7 Å of the crystal's lattice, carried on beyond its faces, at the start and at the end. A run melts if its rise is over 6% and over twice its error. If instead no element kept 30% of its places, its slab counts as gone, by melting while it settled, provided that a colder run melted. Otherwise it has only left its places, as sliding would do too. It grows if half the melt ends on the lattice, or if the enthalpy fell by 6% and the share on the lattice rose by 10 points, since a cold melt also gives out heat by relaxing.

| T (K) | Rise (%) | Mg kept (%) | Eu kept (%) | Lu kept (%) | Melt on the lattice (%) | Verdict |
| --- | --- | --- | --- | --- | --- | --- |
| 940 | -7 ± 4 | 84 | 72 | 93 | 1 to 1 | steady |
| 1050 | 0 ± 4 | 83 | 65 | 100 | 1 to 2 | steady |
| 1170 | 6 ± 4 | 65 | 55 | 84 | 2 to 1 | steady |
| 1290 | 34 ± 6 | 31 | 7 | 53 | 1 to 2 | melts |
| 1400 | 45 ± 9 | 2 | 2 | 2 | 1 to 2 | melts |
| 1520 | 14 ± 8 | 1 | 0 | 1 | 1 to 2 | slab gone |

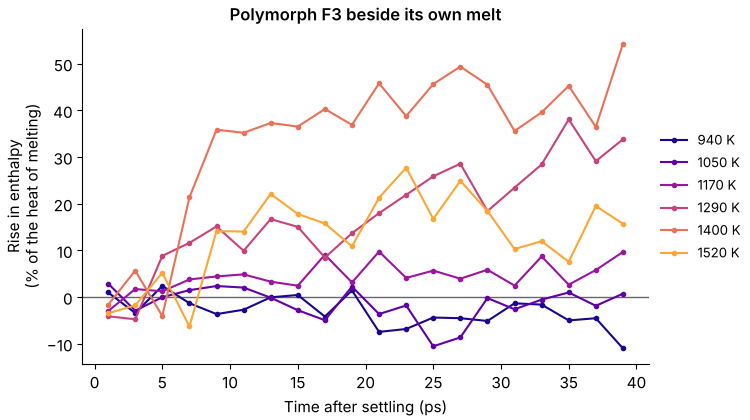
The enthalpy of a box of polymorph F3 and its melt against time, at 6 temperatures, from each run's start and as a share of the heat of melting. A rising line is melting, and a falling one is growth or a relaxing melt. A level line is a slab that neither melts nor grows, or one that has already gone. At 1520 K the slab had gone, but any rise from the run's start to its end is too small or too uncertain to show by itself that it melted.

Beside its own melt it melted from 1290 K, and at 1170 K did not clearly melt in 40 ps. It was never seen to grow, so the melting point may be well below 1290 K, and below runs in which the slab stood. A complex crystal grows far more slowly than it melts, and a slab this thin can melt a little below the bulk. This is melting to a liquid of the same composition, and a real sample may first split into other compounds, which takes longer than any of these runs.

### Runs at fixed temperatures

Independent runs began from the crystal at rest. Each settled for 10 ps and was measured for 20 ps at zero pressure, and then ran for 20 ps in its mean cell with a weak thermostat, so that the vibrations are undisturbed. The temperatures were chosen from the runs above. The enthalpy is measured from the crystal at rest, and errors are from five blocks.

| T set (K) | T found (K) | Enthalpy (meV/atom) | V (Å³/atom) | a (Å) | b (Å) | c (Å) | α (°) | β (°) | γ (°) |
| --- | --- | --- | --- | --- | --- | --- | --- | --- | --- |
| 300 | 306 | 80.3 ± 0.3 | 37.775 ± 0.029 | 5.607 ± 0.005 | 5.812 ± 0.004 | 34.897 ± 0.027 | 94.75 ± 0.07 | 89.88 ± 0.06 | 90.26 ± 0.11 |
| 500 | 501 | 132.5 ± 1.6 | 38.078 ± 0.087 | 5.604 ± 0.011 | 5.811 ± 0.011 | 35.201 ± 0.144 | 94.66 ± 0.09 | 90.09 ± 0.14 | 89.96 ± 0.10 |
| 700 | 701 | 188.1 ± 1.3 | 38.530 ± 0.088 | 5.634 ± 0.015 | 5.809 ± 0.008 | 35.449 ± 0.160 | 94.83 ± 0.11 | 89.93 ± 0.12 | 89.83 ± 0.09 |
| 875 | 887 | 243.5 ± 0.8 | 38.982 ± 0.087 | 5.652 ± 0.007 | 5.741 ± 0.020 | 36.191 ± 0.050 | 95.10 ± 0.13 | 89.77 ± 0.06 | 89.51 ± 0.11 |
| 1075 | 1074 | 296.6 ± 2.3 | 39.169 ± 0.068 | 5.681 ± 0.022 | 5.710 ± 0.017 | 36.337 ± 0.277 | 94.31 ± 0.10 | 90.08 ± 0.10 | 89.57 ± 0.13 |

A run that is still changing shows a drift. These are successive tenths of each measured stretch, as the enthalpy in meV per atom and V in Å³ per atom.

| Tenth | 300 K | 500 K | 700 K | 875 K | 1075 K |
| --- | --- | --- | --- | --- | --- |
| 1 | 79.6, 37.711 | 132.3, 38.005 | 193.2, 38.246 | 232.1, 39.090 | 295.1, 39.111 |
| 2 | 79.8, 37.681 | 135.0, 37.898 | 186.6, 38.452 | 253.8, 39.086 | 294.9, 38.723 |
| 3 | 79.2, 37.796 | 128.0, 37.739 | 179.6, 38.498 | 247.1, 39.044 | 296.9, 38.840 |
| 4 | 80.0, 37.906 | 129.8, 37.975 | 187.2, 38.388 | 240.7, 39.316 | 289.0, 39.612 |
| 5 | 80.8, 37.989 | 128.6, 37.934 | 193.5, 38.497 | 234.6, 38.929 | 306.6, 39.204 |
| 6 | 80.3, 37.660 | 130.5, 38.106 | 188.4, 38.600 | 246.7, 38.871 | 304.8, 39.095 |
| 7 | 81.0, 37.789 | 136.3, 38.127 | 186.1, 38.280 | 247.0, 38.750 | 295.3, 39.399 |
| 8 | 81.1, 37.756 | 139.3, 38.396 | 188.2, 38.628 | 243.6, 38.616 | 295.8, 39.230 |
| 9 | 80.4, 37.656 | 138.1, 38.449 | 186.9, 38.874 | 248.9, 38.865 | 300.4, 39.094 |
| 10 | 80.4, 37.806 | 126.9, 38.151 | 191.2, 38.842 | 240.2, 39.254 | 287.3, 39.384 |

Straight lines were put through the runs at 300, 500, 700, 875 and 1075 K. They take the two coldest runs, and further ones for as long as the framework stands, no element diffuses and the relaxed frame stays within 3 meV per atom of the coldest's (below). A line's slope is Σ (T − T̄) y / Σ (T − T̄)², where T is the temperature found and Σ (T − T̄)² = 369491 K². With y = ln V, the volume's expansion is 18.457/369491 = 50 ± 3 × 10⁻⁶/K. The same for a, b and c gives 18 ± 4, -25 ± 7 and 56 ± 8 × 10⁻⁶/K. With y the enthalpy in meV, the heat capacity is 104494/369491 = 0.2828 meV/K per atom, or 3.28 ± 0.04 k. The errors are from the blocks' errors, or from the points' scatter about the line where that is larger. These are means over that range with classical nuclei, and a classical harmonic crystal has exactly 3 k.

### Whether it survives

The last frame of each run was relaxed at 0 K, cell and all. A crystal that only vibrated returns to its starting energy, one that gathered defects ends above it, and an end below it is a lower structure or distortion that this box can hold. The framework counts as standing if the order's mean over the atoms is over 0.2 and some element's is over 0.3.

| T (K) | Mg order | Eu order | Lu order | Mean order | Relaxed energy (meV/atom) | Relaxed V (Å³/atom) | Atoms off their sites |
| --- | --- | --- | --- | --- | --- | --- | --- |
| 300 | 0.96 | 0.91 | 0.97 | 0.93 | 0.0 | 37.119 | 0 |
| 500 | 0.94 | 0.84 | 0.96 | 0.89 | 0.0 | 37.111 | 0 |
| 700 | 0.91 | 0.79 | 0.93 | 0.84 | 0.0 | 37.119 | 0 |
| 875 | 0.88 | 0.71 | 0.91 | 0.79 | 0.0 | 37.114 | 54 Lu |
| 1075 | 0.84 | 0.63 | 0.88 | 0.72 | 0.0 | 37.106 | 0 |

The framework stood for 50 ps at 300, 500, 700, 875 and 1075 K. Relaxed at 0 K, the last frame from 300, 500, 700 and 1075 K returned to the starting structure. That from 875 K ended level with the starting structure, with 54 atoms more than 0.7 Å from any starting site of their element. No element's own diffusion was resolved while the framework stood.

### Thermal motion

The atoms' paths were followed over the last 40 ps of each run.

The mean squared displacement of Mg, in Å²:

| Time (ps) | 300 K | 500 K | 700 K | 875 K | 1075 K |
| --- | --- | --- | --- | --- | --- |
| 0.05 | 0.063 | 0.104 | 0.151 | 0.190 | 0.237 |
| 0.10 | 0.130 | 0.218 | 0.321 | 0.412 | 0.521 |
| 0.15 | 0.100 | 0.176 | 0.267 | 0.366 | 0.477 |
| 0.26 | 0.130 | 0.216 | 0.313 | 0.419 | 0.531 |
| 0.46 | 0.140 | 0.240 | 0.357 | 0.512 | 0.666 |
| 0.77 | 0.146 | 0.243 | 0.354 | 0.515 | 0.685 |
| 1.33 | 0.113 | 0.199 | 0.327 | 0.487 | 0.653 |
| 2.29 | 0.122 | 0.216 | 0.313 | 0.471 | 0.599 |
| 3.98 | 0.123 | 0.209 | 0.323 | 0.492 | 0.651 |
| 6.02 | 0.125 | 0.220 | 0.328 | 0.490 | 0.654 |
| 8.01 | 0.130 | 0.217 | 0.337 | 0.494 | 0.640 |
| 10.00 | 0.125 | 0.213 | 0.340 | 0.483 | 0.637 |
| 11.98 | 0.124 | 0.215 | 0.322 | 0.524 | 0.656 |
| 13.97 | 0.125 | 0.214 | 0.330 | 0.522 | 0.649 |
| 16.01 | 0.126 | 0.214 | 0.347 | 0.518 | 0.673 |

The mean squared displacement of Eu, in Å²:

| Time (ps) | 300 K | 500 K | 700 K | 875 K | 1075 K |
| --- | --- | --- | --- | --- | --- |
| 0.05 | 0.013 | 0.021 | 0.029 | 0.038 | 0.045 |
| 0.10 | 0.047 | 0.077 | 0.106 | 0.138 | 0.165 |
| 0.15 | 0.092 | 0.150 | 0.209 | 0.271 | 0.326 |
| 0.26 | 0.168 | 0.279 | 0.390 | 0.515 | 0.620 |
| 0.46 | 0.164 | 0.283 | 0.408 | 0.575 | 0.718 |
| 0.77 | 0.144 | 0.235 | 0.340 | 0.489 | 0.633 |
| 1.33 | 0.125 | 0.203 | 0.315 | 0.443 | 0.594 |
| 2.29 | 0.124 | 0.214 | 0.299 | 0.431 | 0.549 |
| 3.98 | 0.125 | 0.215 | 0.322 | 0.461 | 0.602 |
| 6.02 | 0.139 | 0.233 | 0.328 | 0.452 | 0.596 |
| 8.01 | 0.135 | 0.214 | 0.332 | 0.456 | 0.578 |
| 10.00 | 0.136 | 0.224 | 0.323 | 0.440 | 0.592 |
| 11.98 | 0.136 | 0.225 | 0.319 | 0.462 | 0.601 |
| 13.97 | 0.141 | 0.217 | 0.322 | 0.469 | 0.583 |
| 16.01 | 0.132 | 0.221 | 0.334 | 0.479 | 0.594 |

The mean squared displacement of Lu, in Å²:

| Time (ps) | 300 K | 500 K | 700 K | 875 K | 1075 K |
| --- | --- | --- | --- | --- | --- |
| 0.05 | 0.011 | 0.018 | 0.025 | 0.032 | 0.039 |
| 0.10 | 0.037 | 0.060 | 0.087 | 0.111 | 0.137 |
| 0.15 | 0.066 | 0.107 | 0.155 | 0.202 | 0.251 |
| 0.26 | 0.094 | 0.157 | 0.233 | 0.323 | 0.416 |
| 0.46 | 0.083 | 0.147 | 0.231 | 0.377 | 0.518 |
| 0.77 | 0.084 | 0.138 | 0.220 | 0.415 | 0.573 |
| 1.33 | 0.073 | 0.119 | 0.211 | 0.389 | 0.549 |
| 2.29 | 0.071 | 0.126 | 0.199 | 0.357 | 0.461 |
| 3.98 | 0.072 | 0.121 | 0.205 | 0.390 | 0.542 |
| 6.02 | 0.072 | 0.125 | 0.208 | 0.403 | 0.517 |
| 8.01 | 0.077 | 0.123 | 0.213 | 0.399 | 0.501 |
| 10.00 | 0.075 | 0.123 | 0.211 | 0.392 | 0.497 |
| 11.98 | 0.073 | 0.124 | 0.197 | 0.440 | 0.552 |
| 13.97 | 0.070 | 0.126 | 0.204 | 0.463 | 0.565 |
| 16.01 | 0.071 | 0.120 | 0.215 | 0.423 | 0.522 |

U is the variance of an atom's position along one direction, for the atoms that kept to one site, with their mean position over each picosecond within 1 Å of it, and B = 8π²U is the thermal factor that diffraction would measure. Their errors are from the scatter among copies of one site, and from how far the run was off its temperature, and are doubled, since the copies don't move independently. The counts and the furthest move compare an atom's mean position in the last picosecond with that in the first, so they leave out vibration and fast turning. D is a sixth of the slope of the mean squared displacement, between a tenth and four tenths of the run. It is resolved if it's over three times its error, from resampling the atoms, and ten atoms went beyond 2 Å, or if it's over twice its error and five went beyond 6 Å. The element then diffuses if two went beyond 6 Å, and otherwise D is an upper limit. Short of that, it changes place if any atom went beyond 2 Å, and strays if over a quarter of its atoms didn't keep to one site. Otherwise it vibrates, off its site if half its atoms ended over 0.5 Å from any.

| T (K) | Element | Atoms | Kept one site | Median from a site (Å) | U (Å²) | B (Å²) | Over 2 Å | Over 6 Å | Furthest (Å) | D (cm²/s) | Verdict |
| --- | --- | --- | --- | --- | --- | --- | --- | --- | --- | --- | --- |
| 300 | Mg | 54 | 54 | 0.05 | 0.0211 ± 0.0009 | 1.66 ± 0.07 | 0 | 0 | 0.2 | not resolved | vibrates |
| 300 | Eu | 162 | 162 | 0.06 | 0.0221 ± 0.0009 | 1.75 ± 0.07 | 0 | 0 | 0.2 | not resolved | vibrates |
| 300 | Lu | 54 | 54 | 0.04 | 0.0124 ± 0.0005 | 0.98 ± 0.04 | 0 | 0 | 0.1 | not resolved | vibrates |
| 500 | Mg | 54 | 54 | 0.07 | 0.0359 ± 0.0009 | 2.84 ± 0.07 | 0 | 0 | 0.2 | not resolved | vibrates |
| 500 | Eu | 162 | 162 | 0.09 | 0.0372 ± 0.0004 | 2.94 ± 0.03 | 0 | 0 | 0.4 | not resolved | vibrates |
| 500 | Lu | 54 | 54 | 0.07 | 0.0212 ± 0.0003 | 1.67 ± 0.03 | 0 | 0 | 0.2 | not resolved | vibrates |
| 700 | Mg | 54 | 54 | 0.13 | 0.0544 ± 0.0012 | 4.29 ± 0.10 | 0 | 0 | 0.3 | not resolved | vibrates |
| 700 | Eu | 162 | 162 | 0.14 | 0.0544 ± 0.0006 | 4.29 ± 0.05 | 0 | 0 | 0.4 | not resolved | vibrates |
| 700 | Lu | 54 | 54 | 0.14 | 0.0340 ± 0.0005 | 2.68 ± 0.04 | 0 | 0 | 0.3 | not resolved | vibrates |
| 875 | Mg | 54 | 54 | 0.25 | 0.0833 ± 0.0027 | 6.58 ± 0.21 | 0 | 0 | 0.6 | not resolved | vibrates |
| 875 | Eu | 162 | 162 | 0.18 | 0.0766 ± 0.0023 | 6.05 ± 0.18 | 0 | 0 | 0.6 | not resolved | vibrates |
| 875 | Lu | 54 | 54 | 0.26 | 0.0677 ± 0.0021 | 5.35 ± 0.17 | 0 | 0 | 0.5 | not resolved | vibrates |
| 1075 | Mg | 54 | 54 | 0.32 | 0.1070 ± 0.0025 | 8.45 ± 0.20 | 0 | 0 | 0.8 | not resolved | vibrates |
| 1075 | Eu | 162 | 162 | 0.20 | 0.0980 ± 0.0012 | 7.74 ± 0.10 | 0 | 0 | 0.7 | not resolved | vibrates |
| 1075 | Lu | 54 | 53 | 0.45 | 0.0858 ± 0.0018 | 6.78 ± 0.14 | 0 | 0 | 0.8 | not resolved | vibrates |

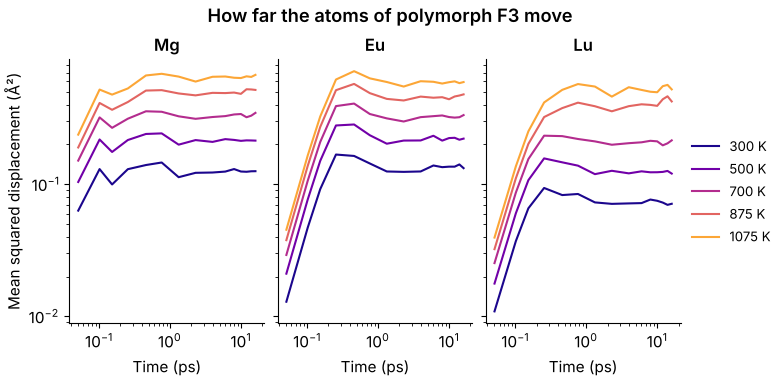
Each element's mean squared displacement against time in polymorph F3, with no defects put in. A level line is bounded motion, such as vibration or a group's turning, and one that keeps rising is hopping, diffusion or the sliding of layers or chains.

### Radial distributions

g(r) is the density of one element's atoms at a distance r from another's, over their mean density. It was gathered in the mean cell in steps of 0.05 Å, and is printed in steps of 0.1 Å from the first that isn't empty.

At 300 K:

| r (Å) | Mg–Mg | Mg–Eu | Mg–Lu | Eu–Eu | Eu–Lu | Lu–Lu |
| --- | --- | --- | --- | --- | --- | --- |
| 2.85 | 0 | 0 | 0.01 | 0 | 0 | 0 |
| 2.95 | 0 | 0 | 0.18 | 0 | 0 | 0 |
| 3.05 | 0.04 | 0.03 | 1.80 | 0 | 0 | 0.12 |
| 3.15 | 0.19 | 0.26 | 6.85 | 0 | 0 | 1.90 |
| 3.25 | 0.65 | 1.26 | 12.89 | 0 | 0 | 11.43 |
| 3.35 | 1.45 | 3.19 | 12.44 | 0 | 0.01 | 27.19 |
| 3.45 | 2.45 | 5.08 | 7.26 | 0.02 | 0.09 | 29.98 |
| 3.55 | 3.54 | 4.74 | 2.97 | 0.16 | 0.25 | 19.00 |
| 3.65 | 3.87 | 3.17 | 0.88 | 0.84 | 0.59 | 8.33 |
| 3.75 | 3.51 | 1.80 | 0.21 | 2.51 | 0.63 | 2.72 |
| 3.85 | 2.66 | 1.04 | 0.02 | 5.02 | 0.49 | 0.56 |
| 3.95 | 2.47 | 0.44 | 0 | 7.05 | 0.21 | 0.17 |
| 4.05 | 2.59 | 0.20 | 0 | 6.88 | 0.08 | 0.04 |
| 4.15 | 2.01 | 0.09 | 0 | 5.11 | 0.02 | 0.08 |
| 4.25 | 1.99 | 0.05 | 0 | 2.92 | 0 | 0.31 |
| 4.35 | 2.27 | 0.06 | 0.01 | 1.23 | 0 | 0.94 |
| 4.45 | 2.51 | 0.09 | 0.09 | 0.47 | 0 | 2.15 |
| 4.55 | 2.32 | 0.17 | 0.22 | 0.14 | 0 | 3.39 |
| 4.65 | 1.73 | 0.26 | 0.71 | 0.04 | 0 | 3.81 |
| 4.75 | 0.95 | 0.36 | 1.29 | 0.01 | 0.01 | 2.81 |
| 4.85 | 0.32 | 0.48 | 1.90 | 0 | 0.03 | 2.41 |
| 4.95 | 0.09 | 0.46 | 1.85 | 0.01 | 0.12 | 2.24 |
| 5.05 | 0.06 | 0.40 | 1.25 | 0.03 | 0.26 | 2.11 |
| 5.15 | 0.09 | 0.25 | 0.66 | 0.09 | 0.43 | 1.26 |
| 5.25 | 0.29 | 0.14 | 0.32 | 0.24 | 0.55 | 0.62 |
| 5.35 | 0.89 | 0.07 | 0.20 | 0.49 | 0.50 | 0.68 |
| 5.45 | 1.78 | 0.03 | 0.54 | 0.92 | 0.40 | 1.76 |
| 5.55 | 2.74 | 0.01 | 1.45 | 1.37 | 0.37 | 3.28 |
| 5.65 | 3.32 | 0.01 | 2.73 | 1.64 | 0.42 | 4.57 |
| 5.75 | 3.53 | 0.04 | 3.73 | 1.65 | 0.56 | 5.93 |
| 5.85 | 2.73 | 0.11 | 4.46 | 1.28 | 0.54 | 6.12 |
| 5.95 | 1.70 | 0.29 | 4.15 | 0.82 | 0.55 | 5.19 |

At 500 K:

| r (Å) | Mg–Mg | Mg–Eu | Mg–Lu | Eu–Eu | Eu–Lu | Lu–Lu |
| --- | --- | --- | --- | --- | --- | --- |
| 2.85 | 0.01 | 0 | 0.06 | 0 | 0 | 0 |
| 2.95 | 0.04 | 0.01 | 0.76 | 0 | 0 | 0.03 |
| 3.05 | 0.13 | 0.12 | 3.12 | 0 | 0 | 0.88 |
| 3.15 | 0.60 | 0.58 | 7.18 | 0 | 0 | 4.72 |
| 3.25 | 1.11 | 1.58 | 10.28 | 0 | 0.02 | 13.56 |
| 3.35 | 2.03 | 3.18 | 9.90 | 0.03 | 0.03 | 23.82 |
| 3.45 | 2.47 | 3.94 | 7.12 | 0.16 | 0.10 | 24.77 |
| 3.55 | 3.15 | 3.92 | 4.10 | 0.55 | 0.25 | 17.66 |
| 3.65 | 3.29 | 3.17 | 1.82 | 1.52 | 0.40 | 9.34 |
| 3.75 | 2.92 | 2.14 | 0.80 | 3.04 | 0.46 | 4.36 |
| 3.85 | 2.81 | 1.30 | 0.28 | 4.71 | 0.44 | 1.97 |
| 3.95 | 2.47 | 0.70 | 0.11 | 5.67 | 0.33 | 0.83 |
| 4.05 | 2.44 | 0.35 | 0.01 | 5.59 | 0.18 | 0.27 |
| 4.15 | 2.17 | 0.21 | 0 | 4.51 | 0.08 | 0.52 |
| 4.25 | 2.05 | 0.13 | 0.02 | 3.06 | 0.04 | 0.90 |
| 4.35 | 2.36 | 0.09 | 0.06 | 1.87 | 0.01 | 1.37 |
| 4.45 | 2.25 | 0.10 | 0.16 | 1.04 | 0 | 2.22 |
| 4.55 | 2.09 | 0.18 | 0.38 | 0.45 | 0 | 2.94 |
| 4.65 | 1.65 | 0.22 | 0.71 | 0.21 | 0 | 3.07 |
| 4.75 | 1.10 | 0.29 | 1.03 | 0.08 | 0.02 | 2.55 |
| 4.85 | 0.60 | 0.34 | 1.43 | 0.05 | 0.06 | 2.28 |
| 4.95 | 0.29 | 0.39 | 1.44 | 0.06 | 0.13 | 1.96 |
| 5.05 | 0.27 | 0.32 | 1.29 | 0.12 | 0.23 | 1.84 |
| 5.15 | 0.38 | 0.28 | 0.92 | 0.19 | 0.35 | 1.51 |
| 5.25 | 0.78 | 0.22 | 0.65 | 0.39 | 0.42 | 1.15 |
| 5.35 | 1.14 | 0.14 | 0.60 | 0.62 | 0.43 | 1.41 |
| 5.45 | 1.67 | 0.08 | 0.94 | 0.86 | 0.45 | 2.14 |
| 5.55 | 2.39 | 0.06 | 1.61 | 1.13 | 0.44 | 3.27 |
| 5.65 | 2.79 | 0.06 | 2.47 | 1.29 | 0.48 | 4.63 |
| 5.75 | 2.96 | 0.10 | 3.35 | 1.32 | 0.49 | 5.13 |
| 5.85 | 2.32 | 0.20 | 3.70 | 1.13 | 0.53 | 5.49 |
| 5.95 | 1.62 | 0.39 | 3.59 | 0.89 | 0.55 | 4.49 |

At 700 K:

| r (Å) | Mg–Mg | Mg–Eu | Mg–Lu | Eu–Eu | Eu–Lu | Lu–Lu |
| --- | --- | --- | --- | --- | --- | --- |
| 2.75 | 0 | 0 | 0.05 | 0 | 0 | 0 |
| 2.85 | 0.03 | 0.01 | 0.37 | 0 | 0 | 0 |
| 2.95 | 0.20 | 0.04 | 1.44 | 0 | 0 | 0.24 |
| 3.05 | 0.44 | 0.29 | 3.74 | 0 | 0 | 1.58 |
| 3.15 | 0.92 | 0.83 | 6.80 | 0 | 0 | 6.23 |
| 3.25 | 1.34 | 1.76 | 8.85 | 0.02 | 0.02 | 13.95 |
| 3.35 | 1.77 | 2.94 | 8.56 | 0.11 | 0.05 | 19.82 |
| 3.45 | 2.36 | 3.42 | 6.49 | 0.37 | 0.12 | 21.40 |
| 3.55 | 3.09 | 3.47 | 4.63 | 0.91 | 0.27 | 17.06 |
| 3.65 | 2.85 | 2.89 | 2.44 | 1.85 | 0.35 | 10.15 |
| 3.75 | 2.86 | 2.13 | 1.33 | 3.18 | 0.41 | 6.21 |
| 3.85 | 2.69 | 1.52 | 0.63 | 4.20 | 0.39 | 3.15 |
| 3.95 | 2.44 | 0.87 | 0.32 | 4.86 | 0.27 | 1.71 |
| 4.05 | 2.46 | 0.56 | 0.11 | 4.78 | 0.22 | 1.02 |
| 4.15 | 2.30 | 0.34 | 0.05 | 4.03 | 0.11 | 1.06 |
| 4.25 | 2.22 | 0.20 | 0.05 | 3.18 | 0.06 | 1.19 |
| 4.35 | 2.16 | 0.15 | 0.10 | 2.13 | 0.04 | 1.63 |
| 4.45 | 1.97 | 0.17 | 0.22 | 1.39 | 0.02 | 1.90 |
| 4.55 | 1.98 | 0.16 | 0.43 | 0.81 | 0.01 | 2.54 |
| 4.65 | 1.64 | 0.21 | 0.64 | 0.45 | 0.02 | 2.64 |
| 4.75 | 1.20 | 0.28 | 0.90 | 0.25 | 0.04 | 2.50 |
| 4.85 | 0.90 | 0.29 | 1.16 | 0.17 | 0.08 | 2.09 |
| 4.95 | 0.54 | 0.31 | 1.20 | 0.14 | 0.15 | 1.86 |
| 5.05 | 0.45 | 0.29 | 1.16 | 0.21 | 0.20 | 1.60 |
| 5.15 | 0.63 | 0.30 | 1.01 | 0.27 | 0.27 | 1.57 |
| 5.25 | 0.86 | 0.22 | 0.88 | 0.45 | 0.37 | 1.49 |
| 5.35 | 1.28 | 0.18 | 0.97 | 0.61 | 0.45 | 1.87 |
| 5.45 | 1.72 | 0.15 | 1.14 | 0.78 | 0.43 | 2.27 |
| 5.55 | 2.12 | 0.11 | 1.69 | 0.99 | 0.50 | 3.37 |
| 5.65 | 2.26 | 0.11 | 2.32 | 1.07 | 0.47 | 4.19 |
| 5.75 | 2.59 | 0.16 | 2.95 | 1.13 | 0.49 | 4.77 |
| 5.85 | 2.02 | 0.26 | 3.22 | 1.06 | 0.52 | 4.94 |
| 5.95 | 1.68 | 0.45 | 3.32 | 0.88 | 0.53 | 4.54 |

At 875 K:

| r (Å) | Mg–Mg | Mg–Eu | Mg–Lu | Eu–Eu | Eu–Lu | Lu–Lu |
| --- | --- | --- | --- | --- | --- | --- |
| 2.55 | 0.02 | 0 | 0 | 0 | 0 | 0 |
| 2.65 | 0.02 | 0 | 0 | 0 | 0 | 0.02 |
| 2.75 | 0.05 | 0.01 | 0.15 | 0 | 0 | 0.02 |
| 2.85 | 0.10 | 0.02 | 0.74 | 0 | 0 | 0.16 |
| 2.95 | 0.15 | 0.14 | 2.30 | 0 | 0 | 0.82 |
| 3.05 | 0.42 | 0.42 | 4.41 | 0 | 0.01 | 2.61 |
| 3.15 | 0.78 | 1.01 | 6.33 | 0.01 | 0.01 | 7.20 |
| 3.25 | 1.16 | 1.87 | 7.30 | 0.07 | 0.03 | 11.92 |
| 3.35 | 1.68 | 2.76 | 6.98 | 0.26 | 0.06 | 16.30 |
| 3.45 | 1.88 | 3.10 | 5.91 | 0.61 | 0.11 | 15.19 |
| 3.55 | 2.42 | 3.22 | 4.09 | 1.19 | 0.24 | 14.02 |
| 3.65 | 2.83 | 2.73 | 2.95 | 2.12 | 0.29 | 11.43 |
| 3.75 | 2.99 | 2.17 | 1.93 | 3.08 | 0.32 | 7.91 |
| 3.85 | 3.44 | 1.52 | 1.16 | 3.83 | 0.31 | 6.13 |
| 3.95 | 3.15 | 1.02 | 0.61 | 4.40 | 0.26 | 4.48 |
| 4.05 | 3.09 | 0.64 | 0.42 | 4.21 | 0.23 | 3.73 |
| 4.15 | 2.99 | 0.44 | 0.22 | 3.72 | 0.17 | 2.92 |
| 4.25 | 2.74 | 0.25 | 0.15 | 3.00 | 0.11 | 2.59 |
| 4.35 | 2.33 | 0.19 | 0.13 | 2.25 | 0.08 | 2.48 |
| 4.45 | 2.04 | 0.18 | 0.18 | 1.55 | 0.04 | 1.96 |
| 4.55 | 1.72 | 0.19 | 0.20 | 1.07 | 0.05 | 1.79 |
| 4.65 | 1.14 | 0.19 | 0.29 | 0.69 | 0.03 | 1.40 |
| 4.75 | 0.95 | 0.21 | 0.43 | 0.44 | 0.04 | 1.02 |
| 4.85 | 0.61 | 0.26 | 0.69 | 0.33 | 0.06 | 1.09 |
| 4.95 | 0.62 | 0.26 | 0.81 | 0.28 | 0.12 | 1.04 |
| 5.05 | 0.75 | 0.26 | 0.95 | 0.29 | 0.20 | 1.40 |
| 5.15 | 0.80 | 0.27 | 1.28 | 0.35 | 0.25 | 1.87 |
| 5.25 | 1.04 | 0.23 | 1.47 | 0.49 | 0.34 | 2.21 |
| 5.35 | 1.36 | 0.20 | 1.60 | 0.63 | 0.41 | 2.70 |
| 5.45 | 1.77 | 0.18 | 1.75 | 0.76 | 0.46 | 3.12 |
| 5.55 | 1.94 | 0.17 | 1.80 | 0.88 | 0.50 | 3.71 |
| 5.65 | 2.08 | 0.19 | 1.91 | 0.95 | 0.51 | 3.67 |
| 5.75 | 2.09 | 0.24 | 1.93 | 0.97 | 0.49 | 3.83 |
| 5.85 | 1.92 | 0.31 | 2.20 | 0.92 | 0.45 | 3.79 |
| 5.95 | 1.55 | 0.50 | 2.41 | 0.86 | 0.43 | 3.53 |

At 1075 K:

| r (Å) | Mg–Mg | Mg–Eu | Mg–Lu | Eu–Eu | Eu–Lu | Lu–Lu |
| --- | --- | --- | --- | --- | --- | --- |
| 2.45 | 0.02 | 0 | 0 | 0 | 0 | 0 |
| 2.55 | 0.02 | 0 | 0 | 0 | 0 | 0 |
| 2.65 | 0.02 | 0 | 0.08 | 0 | 0 | 0 |
| 2.75 | 0.02 | 0.01 | 0.26 | 0 | 0 | 0.05 |
| 2.85 | 0.23 | 0.07 | 1.03 | 0 | 0 | 0.38 |
| 2.95 | 0.30 | 0.18 | 2.39 | 0 | 0 | 1.12 |
| 3.05 | 0.59 | 0.58 | 4.11 | 0.01 | 0 | 3.63 |
| 3.15 | 1.11 | 1.20 | 5.94 | 0.05 | 0.01 | 8.00 |
| 3.25 | 1.27 | 2.07 | 6.77 | 0.13 | 0.03 | 11.44 |
| 3.35 | 1.73 | 2.52 | 6.21 | 0.41 | 0.06 | 15.22 |
| 3.45 | 2.01 | 2.84 | 5.34 | 0.89 | 0.11 | 14.78 |
| 3.55 | 2.39 | 2.77 | 4.12 | 1.53 | 0.21 | 13.22 |
| 3.65 | 2.92 | 2.45 | 3.20 | 2.33 | 0.25 | 10.43 |
| 3.75 | 2.95 | 2.04 | 1.96 | 3.05 | 0.28 | 8.29 |
| 3.85 | 2.97 | 1.61 | 1.42 | 3.75 | 0.28 | 6.32 |
| 3.95 | 2.79 | 1.16 | 0.93 | 3.79 | 0.25 | 4.96 |
| 4.05 | 2.99 | 0.77 | 0.63 | 3.70 | 0.20 | 4.10 |
| 4.15 | 2.91 | 0.55 | 0.43 | 3.44 | 0.15 | 3.31 |
| 4.25 | 2.50 | 0.39 | 0.26 | 2.79 | 0.15 | 2.75 |
| 4.35 | 2.24 | 0.26 | 0.20 | 2.20 | 0.10 | 2.39 |
| 4.45 | 1.95 | 0.20 | 0.21 | 1.62 | 0.08 | 2.05 |
| 4.55 | 1.76 | 0.20 | 0.26 | 1.18 | 0.06 | 1.54 |
| 4.65 | 1.39 | 0.20 | 0.35 | 0.90 | 0.05 | 1.58 |
| 4.75 | 1.10 | 0.19 | 0.44 | 0.62 | 0.06 | 1.22 |
| 4.85 | 0.96 | 0.22 | 0.53 | 0.48 | 0.08 | 1.15 |
| 4.95 | 0.87 | 0.22 | 0.75 | 0.41 | 0.10 | 1.28 |
| 5.05 | 0.81 | 0.24 | 0.90 | 0.41 | 0.17 | 1.41 |
| 5.15 | 0.91 | 0.25 | 1.21 | 0.46 | 0.25 | 1.75 |
| 5.25 | 1.14 | 0.23 | 1.45 | 0.53 | 0.30 | 2.08 |
| 5.35 | 1.36 | 0.24 | 1.56 | 0.59 | 0.37 | 2.73 |
| 5.45 | 1.66 | 0.21 | 1.73 | 0.71 | 0.43 | 3.35 |
| 5.55 | 1.91 | 0.22 | 1.80 | 0.78 | 0.48 | 3.29 |
| 5.65 | 1.75 | 0.25 | 1.92 | 0.85 | 0.48 | 3.81 |
| 5.75 | 1.80 | 0.32 | 1.98 | 0.87 | 0.50 | 3.65 |
| 5.85 | 1.67 | 0.42 | 2.22 | 0.88 | 0.44 | 3.65 |
| 5.95 | 1.47 | 0.58 | 2.44 | 0.84 | 0.45 | 3.49 |

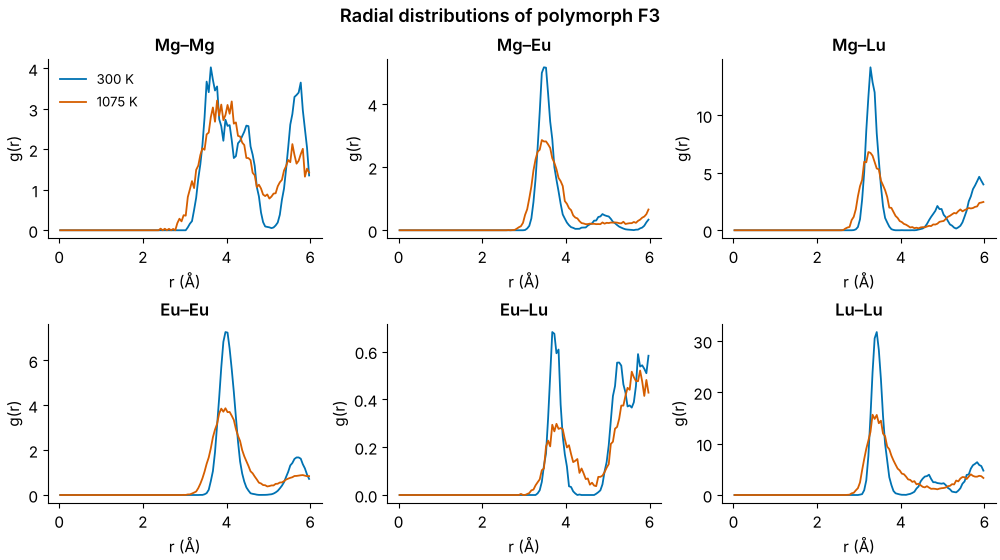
The radial distribution of each pair of elements in polymorph F3, at 300 and 1075 K.

The number of neighbours is the integral of 4πr²ρ g(r) out to the minimum after the first peak, on the finer steps. A peak under 0.8 doesn't count, and a pair is left out unless g(r), smoothed, then falls to under 1 and under 0.6 of the peak within the range gathered.

| T (K) | Pair | Peak (Å) | Height | Minimum (Å) | Of the second round the first | Of the first round the second |
| --- | --- | --- | --- | --- | --- | --- |
| 500 | Mg–Mg | 3.68 | 3.5 | 5.05 | 4.02 | 4.02 |
| 700 | Mg–Mg | 3.58 | 3.3 | 5.05 | 4.01 | 4.01 |
| 875 | Mg–Mg | 3.83 | 3.8 | 4.90 | 3.93 | 3.93 |
| 1075 | Mg–Mg | 3.78 | 3.2 | 5.05 | 4.15 | 4.15 |
| 300 | Mg–Eu | 3.48 | 5.2 | 5.65 | 6.67 | 2.22 |
| 500 | Mg–Eu | 3.53 | 4.2 | 5.60 | 6.66 | 2.22 |
| 700 | Mg–Eu | 3.53 | 3.6 | 5.60 | 6.65 | 2.22 |
| 875 | Mg–Eu | 3.53 | 3.4 | 5.55 | 6.53 | 2.18 |
| 1075 | Mg–Eu | 3.43 | 2.9 | 4.75 | 5.59 | 1.86 |
| 300 | Mg–Lu | 3.28 | 14.2 | 4.20 | 3.33 | 3.33 |
| 500 | Mg–Lu | 3.28 | 11.1 | 4.15 | 3.33 | 3.33 |
| 700 | Mg–Lu | 3.33 | 9.0 | 4.25 | 3.34 | 3.34 |
| 875 | Mg–Lu | 3.28 | 7.4 | 4.35 | 3.33 | 3.33 |
| 1075 | Mg–Lu | 3.23 | 6.8 | 4.40 | 3.32 | 3.32 |
| 300 | Eu–Eu | 3.98 | 7.3 | 4.90 | 10.45 | 10.45 |
| 500 | Eu–Eu | 4.03 | 5.8 | 4.90 | 10.45 | 10.45 |
| 700 | Eu–Eu | 3.98 | 5.0 | 4.95 | 10.48 | 10.48 |
| 875 | Eu–Eu | 3.98 | 4.4 | 5.00 | 10.54 | 10.54 |
| 1075 | Eu–Eu | 3.98 | 3.9 | 5.05 | 10.65 | 10.65 |
| 300 | Lu–Lu | 3.43 | 31.7 | 4.10 | 8.00 | 8.00 |
| 500 | Lu–Lu | 3.43 | 26.4 | 4.10 | 8.02 | 8.02 |

### Vibrational spectra

Each element's spectrum is the power of the Fourier transform of its velocities, in overlapping windows of 4 ps, with the frequencies corrected for the time step. For comparison the 810 harmonic modes of the same box were found at 0 K by finite displacements, up to 6.2 THz, and none is imaginary beyond 0.3i THz. The difference between the two is from expansion and anharmonic motion.

The spectrum of Mg in 1/THz, smoothed by a Gaussian of σ = 0.15 THz, up to 6.9 THz and without the empty rows:

| THz | Harmonic | 300 K | 500 K | 700 K | 875 K | 1075 K |
| --- | --- | --- | --- | --- | --- | --- |
| 0.12 | 0.001 | 0.001 | 0.001 | 0.001 | 0.002 | 0.002 |
| 0.38 | 0.003 | 0.005 | 0.005 | 0.006 | 0.009 | 0.009 |
| 0.62 | 0.008 | 0.013 | 0.014 | 0.014 | 0.020 | 0.020 |
| 0.88 | 0.018 | 0.023 | 0.026 | 0.026 | 0.031 | 0.031 |
| 1.12 | 0.028 | 0.031 | 0.036 | 0.036 | 0.039 | 0.039 |
| 1.38 | 0.038 | 0.042 | 0.044 | 0.044 | 0.047 | 0.044 |
| 1.62 | 0.045 | 0.046 | 0.044 | 0.044 | 0.048 | 0.045 |
| 1.88 | 0.035 | 0.039 | 0.037 | 0.037 | 0.043 | 0.042 |
| 2.12 | 0.030 | 0.032 | 0.032 | 0.032 | 0.036 | 0.039 |
| 2.38 | 0.021 | 0.025 | 0.027 | 0.030 | 0.035 | 0.039 |
| 2.62 | 0.010 | 0.023 | 0.028 | 0.034 | 0.042 | 0.046 |
| 2.88 | 0.014 | 0.026 | 0.033 | 0.041 | 0.051 | 0.057 |
| 3.12 | 0.009 | 0.027 | 0.037 | 0.046 | 0.061 | 0.071 |
| 3.38 | 0.006 | 0.029 | 0.043 | 0.054 | 0.075 | 0.090 |
| 3.62 | 0.001 | 0.048 | 0.062 | 0.077 | 0.099 | 0.123 |
| 3.88 | 0.018 | 0.103 | 0.113 | 0.129 | 0.158 | 0.181 |
| 4.12 | 0.113 | 0.184 | 0.214 | 0.225 | 0.265 | 0.271 |
| 4.38 | 0.252 | 0.370 | 0.391 | 0.373 | 0.372 | 0.363 |
| 4.62 | 0.716 | 0.549 | 0.514 | 0.484 | 0.437 | 0.421 |
| 4.88 | 0.557 | 0.517 | 0.479 | 0.491 | 0.460 | 0.444 |
| 5.12 | 0.374 | 0.456 | 0.432 | 0.432 | 0.426 | 0.409 |
| 5.38 | 0.673 | 0.358 | 0.369 | 0.361 | 0.336 | 0.312 |
| 5.62 | 0.184 | 0.291 | 0.311 | 0.302 | 0.240 | 0.219 |
| 5.88 | 0.302 | 0.319 | 0.266 | 0.219 | 0.173 | 0.160 |
| 6.12 | 0.475 | 0.220 | 0.163 | 0.133 | 0.126 | 0.121 |
| 6.38 | 0.066 | 0.089 | 0.083 | 0.085 | 0.090 | 0.091 |
| 6.62 | 0.001 | 0.040 | 0.051 | 0.061 | 0.065 | 0.069 |
| 6.88 | 0.000 | 0.026 | 0.038 | 0.046 | 0.050 | 0.055 |

The spectrum of Eu in 1/THz, smoothed by a Gaussian of σ = 0.15 THz, up to 6.9 THz and without the empty rows:

| THz | Harmonic | 300 K | 500 K | 700 K | 875 K | 1075 K |
| --- | --- | --- | --- | --- | --- | --- |
| 0.12 | 0.009 | 0.007 | 0.007 | 0.010 | 0.014 | 0.017 |
| 0.38 | 0.018 | 0.041 | 0.040 | 0.048 | 0.063 | 0.073 |
| 0.62 | 0.086 | 0.119 | 0.137 | 0.138 | 0.170 | 0.179 |
| 0.88 | 0.230 | 0.245 | 0.289 | 0.280 | 0.312 | 0.325 |
| 1.12 | 0.368 | 0.408 | 0.456 | 0.477 | 0.491 | 0.504 |
| 1.38 | 0.601 | 0.575 | 0.607 | 0.633 | 0.625 | 0.620 |
| 1.62 | 0.680 | 0.643 | 0.640 | 0.631 | 0.627 | 0.617 |
| 1.88 | 0.614 | 0.633 | 0.603 | 0.591 | 0.589 | 0.567 |
| 2.12 | 0.644 | 0.616 | 0.559 | 0.542 | 0.499 | 0.467 |
| 2.38 | 0.536 | 0.427 | 0.371 | 0.345 | 0.297 | 0.288 |
| 2.62 | 0.138 | 0.156 | 0.141 | 0.133 | 0.123 | 0.132 |
| 2.88 | 0.013 | 0.037 | 0.043 | 0.048 | 0.054 | 0.061 |
| 3.12 | 0.002 | 0.015 | 0.020 | 0.026 | 0.031 | 0.035 |
| 3.38 | 0.001 | 0.009 | 0.012 | 0.017 | 0.020 | 0.023 |
| 3.62 | 0.000 | 0.006 | 0.009 | 0.012 | 0.013 | 0.016 |
| 3.88 | 0.001 | 0.007 | 0.008 | 0.009 | 0.011 | 0.012 |
| 4.12 | 0.005 | 0.007 | 0.008 | 0.009 | 0.010 | 0.011 |
| 4.38 | 0.006 | 0.009 | 0.009 | 0.009 | 0.010 | 0.010 |
| 4.62 | 0.011 | 0.010 | 0.009 | 0.008 | 0.008 | 0.008 |
| 4.88 | 0.010 | 0.007 | 0.006 | 0.006 | 0.006 | 0.006 |
| 5.12 | 0.005 | 0.005 | 0.004 | 0.005 | 0.005 | 0.005 |
| 5.38 | 0.006 | 0.003 | 0.003 | 0.003 | 0.003 | 0.004 |
| 5.62 | 0.002 | 0.002 | 0.003 | 0.003 | 0.002 | 0.003 |
| 5.88 | 0.002 | 0.002 | 0.002 | 0.002 | 0.002 | 0.002 |
| 6.12 | 0.003 | 0.002 | 0.001 | 0.001 | 0.001 | 0.002 |
| 6.38 | 0.000 | 0.001 | 0.001 | 0.001 | 0.001 | 0.001 |
| 6.62 | 0.000 | 0.000 | 0.001 | 0.001 | 0.001 | 0.001 |
| 6.88 | 0.000 | 0.000 | 0.000 | 0.001 | 0.001 | 0.001 |

The spectrum of Lu in 1/THz, smoothed by a Gaussian of σ = 0.15 THz, up to 6.9 THz and without the empty rows:

| THz | Harmonic | 300 K | 500 K | 700 K | 875 K | 1075 K |
| --- | --- | --- | --- | --- | --- | --- |
| 0.12 | 0.011 | 0.006 | 0.006 | 0.011 | 0.024 | 0.024 |
| 0.38 | 0.018 | 0.027 | 0.027 | 0.043 | 0.078 | 0.083 |
| 0.62 | 0.052 | 0.066 | 0.072 | 0.090 | 0.147 | 0.167 |
| 0.88 | 0.090 | 0.106 | 0.131 | 0.154 | 0.208 | 0.232 |
| 1.12 | 0.136 | 0.166 | 0.223 | 0.246 | 0.259 | 0.277 |
| 1.38 | 0.268 | 0.300 | 0.338 | 0.345 | 0.312 | 0.333 |
| 1.62 | 0.430 | 0.442 | 0.412 | 0.412 | 0.382 | 0.396 |
| 1.88 | 0.440 | 0.457 | 0.417 | 0.418 | 0.427 | 0.418 |
| 2.12 | 0.406 | 0.405 | 0.403 | 0.389 | 0.395 | 0.373 |
| 2.38 | 0.397 | 0.392 | 0.406 | 0.379 | 0.361 | 0.357 |
| 2.62 | 0.394 | 0.422 | 0.419 | 0.406 | 0.395 | 0.399 |
| 2.88 | 0.491 | 0.446 | 0.410 | 0.395 | 0.376 | 0.342 |
| 3.12 | 0.398 | 0.362 | 0.319 | 0.288 | 0.240 | 0.195 |
| 3.38 | 0.299 | 0.186 | 0.167 | 0.148 | 0.111 | 0.098 |
| 3.62 | 0.044 | 0.058 | 0.058 | 0.061 | 0.057 | 0.059 |
| 3.88 | 0.001 | 0.018 | 0.027 | 0.032 | 0.037 | 0.041 |
| 4.12 | 0.000 | 0.012 | 0.019 | 0.024 | 0.028 | 0.032 |
| 4.38 | 0.008 | 0.017 | 0.022 | 0.024 | 0.025 | 0.028 |
| 4.62 | 0.033 | 0.023 | 0.026 | 0.026 | 0.025 | 0.028 |
| 4.88 | 0.019 | 0.021 | 0.023 | 0.025 | 0.025 | 0.026 |
| 5.12 | 0.010 | 0.017 | 0.019 | 0.021 | 0.022 | 0.022 |
| 5.38 | 0.020 | 0.014 | 0.016 | 0.016 | 0.015 | 0.016 |
| 5.62 | 0.005 | 0.009 | 0.011 | 0.012 | 0.010 | 0.011 |
| 5.88 | 0.007 | 0.009 | 0.008 | 0.008 | 0.007 | 0.008 |
| 6.12 | 0.011 | 0.006 | 0.005 | 0.005 | 0.005 | 0.006 |
| 6.38 | 0.002 | 0.002 | 0.003 | 0.003 | 0.004 | 0.004 |
| 6.62 | 0.000 | 0.001 | 0.002 | 0.002 | 0.003 | 0.003 |
| 6.88 | 0.000 | 0.001 | 0.001 | 0.002 | 0.002 | 0.002 |

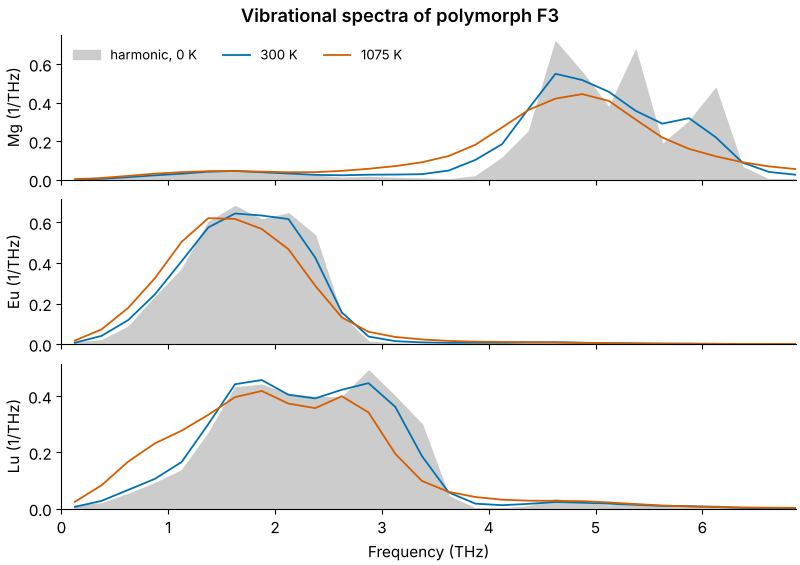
Each element's vibrational spectrum in polymorph F3, from its velocities at 300 and 1075 K, over the harmonic spectrum of the same box at 0 K (grey). Each curve has an area of 1.

Each element's mean frequency is the first moment of its spectrum before smoothing, from 0.2 THz to a quarter above the highest harmonic mode. Broad tails count in it, so it can rise while the peaks fall. The table has it in THz, with the error from the scatter between parts of the run, and its change from the harmonic one.

| Element | Harmonic | 300 K | 500 K | 700 K | 875 K | 1075 K |
| --- | --- | --- | --- | --- | --- | --- |
| Mg | 4.95 | 4.82 ± 0.01 (−2.7%) | 4.77 ± 0.01 (−3.6%) | 4.74 ± 0.02 (−4.3%) | 4.64 ± 0.01 (−6.3%) | 4.61 ± 0.01 (−6.9%) |
| Eu | 1.76 | 1.75 ± 0.01 (−0.8%) | 1.71 ± 0.01 (−2.8%) | 1.71 ± 0.01 (−3.3%) | 1.68 ± 0.01 (−5.1%) | 1.67 ± 0.01 (−5.4%) |
| Lu | 2.35 | 2.31 ± 0.01 (−2.0%) | 2.28 ± 0.02 (−3.2%) | 2.24 ± 0.02 (−4.8%) | 2.16 ± 0.03 (−8.2%) | 2.13 ± 0.02 (−9.7%) |
